# Simulated properties of TbPrHf2F14, polymorph S61

The nominal charges in TbPrHf2F14 are Tb +3, Pr +3, Hf +4 and F -1. A structure search gave the polymorphs and their orderings their names. “The learned potential” is the interatomic potential of that search. These logs supplement a report on the compound, whose other calculations supply the inputs that aren't derived here.

S61, an ordered state, as relaxed in r²SCAN+rVV10 with no U, in fractional coordinates:
P-1; a 4.150, b 8.543, c 12.697, α 98.0, β 95.3, γ 96.9
Tb 2i 0.698 0.306 0.969
Pr 2i 0.692 0.797 0.466
Hf 2i 0.943 0.543 0.719
Hf 2i 0.928 0.040 0.209
F 2i 0.768 0.732 0.798
F 2i 0.820 0.828 0.099
F 2i 0.798 0.116 0.065
F 2i 0.753 0.417 0.143
F 2i 0.764 0.375 0.808
F 2i 0.765 0.580 0.986
F 2i 0.610 0.520 0.329
F 2i 0.758 0.231 0.289
F 2i 0.849 0.327 0.614
F 2i 0.830 0.605 0.571
F 2i 0.770 0.919 0.652
F 2i 0.751 0.873 0.296
F 2i 0.763 0.082 0.481
F 2i 0.634 0.026 0.838
Tb has 8 F at 2.22–2.58 Å; Pr has 9 F at 2.34–2.70 Å; Hf has 8 F at 2.02–2.33 Å.
By those neighbours, the Tb polyhedra share edges with one another and form chains; the Pr polyhedra share edges with one another and form chains; the Hf polyhedra share corners and edges with one another and form chains. All the bonds between cations and anions together form a three-dimensional network.

A calculation below may use another cell or other axes, or relax the structure again.

## Thermal expansion and heat capacity of polymorph S61

The phonons here are calculated in the learned interatomic potential that was used for the structure search.

A harmonic crystal doesn't expand. A real one does because its frequencies change with strain, so that straining it can lower the phonons' free energy at the cost of some elastic energy. Two routes are taken. The first expands to first order about the static structure, which gives every direction. The second finds the least of the free energy over several volumes, which also gives the bulk modulus against temperature, but it keeps the static shape of the cell at each volume. Neither includes the change of frequency that the phonons' own amplitudes bring.

### Polymorph S61

The structure (P-1, 36 atoms) was taken from DFT and relaxed again in the learned potential, since phonons need a structure at rest in the forces that are used. Its volume went from 12.217 to 12.265 Å³ per atom, a change of 0.4%, and the furthest that an atom moved within the cell was 0.053 Å. The conventional cell is then a = 4.144, b = 8.599 and c = 12.689 Å, with α = 98.1°, β = 95.4° and γ = 96.9°.

The force constants come from moving each of the 36 atoms of the primitive cell by ±0.02 Å along three axes, in a supercell of 432 atoms whose shortest repeat is 18.2 Å. On a mesh of 14×6×4 wave vectors, which avoids Γ, the frequencies reach 18.20 THz and average 8.53 THz. The lowest is 0.27 THz, so none on this mesh is imaginary.

The softest interpolated modes were calculated again in supercells that hold their wave vectors, which are given in the conventional cell's reciprocal axes.

| q | Atoms in the supercell | Lowest mode as interpolated (THz) | Calculated directly (THz) |
| --- | --- | --- | --- |
| (0, 1/6, −1/6) | 216 | 0.23i | 0.51 |
| (0, 1/8, −1/4) | 288 | 0.30i | 0.48 |

The mesh's modes are spread as follows, per atom of the crystal. Each mode is divided among the elements by their shares of its kinetic energy.

| Frequency (THz) | All | F | Pr | Tb | Hf |
| --- | --- | --- | --- | --- | --- |
| 0.00 to 0.61 | 0.0025 | 0.0007 | 0.0004 | 0.0005 | 0.0009 |
| 0.61 to 1.21 | 0.0121 | 0.0032 | 0.0018 | 0.0025 | 0.0045 |
| 1.21 to 1.82 | 0.0408 | 0.0108 | 0.0056 | 0.0089 | 0.0156 |
| 1.82 to 2.43 | 0.0800 | 0.0208 | 0.0117 | 0.0179 | 0.0296 |
| 2.43 to 3.03 | 0.1212 | 0.0367 | 0.0203 | 0.0241 | 0.0401 |
| 3.03 to 3.64 | 0.1634 | 0.0790 | 0.0254 | 0.0223 | 0.0367 |
| 3.64 to 4.25 | 0.1705 | 0.0912 | 0.0202 | 0.0230 | 0.0361 |
| 4.25 to 4.85 | 0.1549 | 0.0832 | 0.0192 | 0.0220 | 0.0304 |
| 4.85 to 5.46 | 0.1658 | 0.1016 | 0.0204 | 0.0154 | 0.0285 |
| 5.46 to 6.07 | 0.1184 | 0.0812 | 0.0127 | 0.0083 | 0.0162 |
| 6.07 to 6.67 | 0.1101 | 0.0900 | 0.0064 | 0.0048 | 0.0088 |
| 6.67 to 7.28 | 0.1564 | 0.1307 | 0.0081 | 0.0051 | 0.0125 |
| 7.28 to 7.89 | 0.1240 | 0.1098 | 0.0026 | 0.0018 | 0.0098 |
| 7.89 to 8.49 | 0.1629 | 0.1464 | 0.0020 | 0.0019 | 0.0126 |
| 8.49 to 9.10 | 0.1364 | 0.1242 | 0.0019 | 0.0014 | 0.0088 |
| 9.10 to 9.71 | 0.1229 | 0.1133 | 0.0019 | 0.0011 | 0.0065 |
| 9.71 to 10.32 | 0.1204 | 0.1124 | 0.0013 | 0.0014 | 0.0052 |
| 10.32 to 10.92 | 0.1435 | 0.1373 | 0.0013 | 0.0014 | 0.0035 |
| 10.92 to 11.53 | 0.0987 | 0.0946 | 0.0009 | 0.0007 | 0.0025 |
| 11.53 to 12.14 | 0.0812 | 0.0787 | 0.0005 | 0.0003 | 0.0018 |
| 12.14 to 12.74 | 0.1195 | 0.1166 | 0.0003 | 0.0002 | 0.0024 |
| 12.74 to 13.35 | 0.1386 | 0.1335 | 0.0003 | 0.0004 | 0.0043 |
| 13.35 to 13.96 | 0.1184 | 0.1139 | 0.0001 | 0.0002 | 0.0041 |
| 13.96 to 14.56 | 0.0623 | 0.0592 | 0.0001 | 0.0001 | 0.0030 |
| 14.56 to 15.17 | 0.0218 | 0.0206 | 0.0001 | 0.0001 | 0.0010 |
| 15.17 to 15.78 | 0.0764 | 0.0734 | 0.0003 | 0.0002 | 0.0025 |
| 15.78 to 16.38 | 0.0607 | 0.0568 | 0.0003 | 0.0002 | 0.0034 |
| 16.38 to 16.99 | 0.0051 | 0.0047 | 0.0000 | 0.0000 | 0.0004 |
| 16.99 to 17.60 | 0.0172 | 0.0169 | 0.0001 | 0.0001 | 0.0001 |
| 17.60 to 18.20 | 0.0939 | 0.0920 | 0.0004 | 0.0003 | 0.0012 |

#### Heat capacity and entropy

With x = hν/kT, a mode adds k·x²eˣ/(eˣ − 1)² to the heat capacity, k[x/(eˣ − 1) − ln(1 − e⁻ˣ)] to the entropy, and hν/2 + kT ln(1 − e⁻ˣ) to the free energy. These are averaged over the mesh, and given per atom. The mean square frequency is 91.09 THz², which corresponds to a Debye temperature of (h/k)·√(5⟨ν²⟩/3) = 591 K.

| T (K) | Free energy (meV) | Energy (meV) | Entropy (k) | Cv (k) | Cv (J/(g K)) |
| --- | --- | --- | --- | --- | --- |
| 0 | 52.94 | 52.94 | 0.0000 | 0.0000 | 0.0000 |
| 30 | 52.90 | 53.05 | 0.0545 | 0.1463 | 0.0237 |
| 40 | 52.83 | 53.23 | 0.1138 | 0.2760 | 0.0448 |
| 50 | 52.70 | 53.53 | 0.1908 | 0.4213 | 0.0683 |
| 75 | 52.04 | 54.84 | 0.4329 | 0.7977 | 0.1294 |
| 100 | 50.81 | 56.95 | 0.7118 | 1.1527 | 0.1869 |
| 125 | 48.97 | 59.77 | 1.0033 | 1.4634 | 0.2373 |
| 150 | 46.49 | 63.21 | 1.2939 | 1.7233 | 0.2795 |
| 200 | 39.71 | 71.52 | 1.8460 | 2.1060 | 0.3416 |
| 250 | 30.66 | 81.17 | 2.3446 | 2.3542 | 0.3818 |
| 300 | 19.58 | 91.69 | 2.7893 | 2.5177 | 0.4083 |
| 350 | 6.69 | 102.79 | 3.1862 | 2.6287 | 0.4263 |
| 400 | −7.82 | 114.29 | 3.5426 | 2.7066 | 0.4390 |
| 450 | −23.79 | 126.08 | 3.8648 | 2.7630 | 0.4481 |
| 500 | −41.08 | 138.08 | 4.1582 | 2.8049 | 0.4549 |
| 600 | −79.20 | 162.52 | 4.6750 | 2.8615 | 0.4641 |
| 700 | −121.45 | 187.34 | 5.1190 | 2.8969 | 0.4698 |
| 800 | −167.27 | 212.41 | 5.5075 | 2.9204 | 0.4736 |
| 900 | −216.24 | 237.65 | 5.8524 | 2.9367 | 0.4763 |
| 1000 | −268.03 | 263.01 | 6.1625 | 2.9485 | 0.4782 |

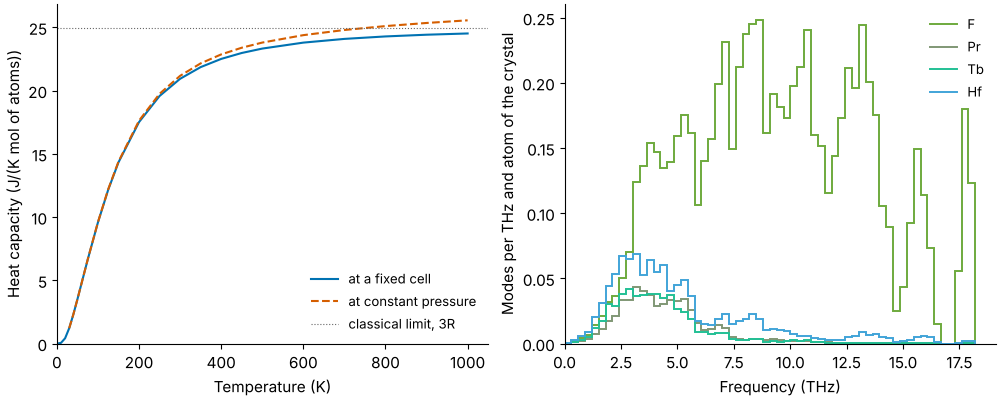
The lattice's heat capacity in S61 (left), and the density of the phonons from which it comes, divided among the elements by their shares of each mode's kinetic energy (right).

#### Stiffness

The cell was strained by ±0.6% in each of the six Voigt directions, with shears as engineering strains, and its atoms were relaxed each time. x, y and z are the Cartesian axes in which the conventional cell's unit vectors are a = (1.000, 0.000, 0.000), b = (−0.120, 0.993, 0.000), c = (−0.095, −0.153, 0.984). Stresses are in GPa, and positive in tension.

| Strain | xx | yy | zz | yz | xz | xy | Energy (meV/atom) | Largest shift (Å) |
| --- | --- | --- | --- | --- | --- | --- | --- | --- |
| +xx | 1.014 | 0.387 | 0.310 | 0.058 | 0.050 | 0.035 | 0.238 | 0.011 |
| −xx | −1.129 | −0.402 | −0.327 | −0.070 | −0.061 | −0.043 | 0.260 | 0.009 |
| +yy | 0.388 | 0.762 | 0.519 | 0.011 | 0.052 | 0.019 | 0.180 | 0.014 |
| −yy | −0.402 | −0.787 | −0.542 | −0.024 | −0.054 | −0.013 | 0.184 | 0.014 |
| +zz | 0.314 | 0.519 | 1.125 | −0.165 | 0.038 | 0.033 | 0.264 | 0.012 |
| −zz | −0.323 | −0.542 | −1.153 | 0.171 | −0.033 | −0.035 | 0.268 | 0.013 |
| +yz | 0.060 | 0.014 | −0.171 | 0.464 | 0.038 | 0.063 | 0.111 | 0.008 |
| −yz | −0.068 | −0.021 | 0.165 | −0.470 | −0.034 | −0.058 | 0.112 | 0.008 |
| +xz | 0.052 | 0.051 | 0.035 | 0.035 | 0.221 | 0.034 | 0.055 | 0.005 |
| −xz | −0.058 | −0.055 | −0.036 | −0.037 | −0.223 | −0.035 | 0.056 | 0.005 |
| +xy | 0.034 | 0.013 | 0.031 | 0.059 | 0.034 | 0.259 | 0.064 | 0.008 |
| −xy | −0.044 | −0.018 | −0.036 | −0.062 | −0.035 | −0.263 | 0.065 | 0.008 |

Each column of the stiffness is the difference between two such stresses over 0.012. So C₁₁ = (1.014 − (−1.129))/0.012 = 178.6 GPa. Making the matrix symmetric and giving it the relaxed structure's symmetry changes no entry by more than 0.1 GPa.

| C (GPa) | xx | yy | zz | yz | xz | xy |
| --- | --- | --- | --- | --- | --- | --- |
| xx | 178.6 | 65.8 | 53.1 | 10.7 | 9.2 | 6.5 |
| yy | 65.8 | 129.1 | 88.4 | 2.9 | 8.8 | 2.6 |
| zz | 53.1 | 88.4 | 189.8 | −28.1 | 5.9 | 5.6 |
| yz | 10.7 | 2.9 | −28.1 | 77.9 | 6.1 | 10.1 |
| xz | 9.2 | 8.8 | 5.9 | 6.1 | 37.0 | 5.7 |
| xy | 6.5 | 2.6 | 5.6 | 10.1 | 5.7 | 43.5 |

Its least eigenvalue is 33.0 GPa, so it resists every strain. Its inverse is the compliance S, and one over the sum of S's upper left nine entries is the static bulk modulus under even pressure, 97.2 GPa.

#### Grüneisen parameters

The force constants were calculated again in each of the twelve strained cells. A mode with eigenvector e and angular frequency ω then has γᵢ = −⟨e|∂D/∂εᵢ|e⟩/(2ω²) = −∂ln ω/∂εᵢ, where D is the dynamical matrix, and its volume parameter is the mean of γ along x, y and z. The optical modes at Γ are these. Modes within 0.005 THz share their mean. No separate long-range electric term is added to the phonons, so the splitting of longitudinal from transverse optical modes is missing at Γ and rough near it.

| Mode | THz | Mostly | γ xx | γ yy | γ zz | γ volume |
| --- | --- | --- | --- | --- | --- | --- |
| 4 | 1.61 | Hf 71% | 2.63 | 0.97 | 0.17 | 1.26 |
| 5 | 1.70 | Tb 52% | 3.44 | 3.22 | 0.82 | 2.49 |
| 6 | 2.16 | Hf 45% | 2.91 | 1.48 | 2.14 | 2.18 |
| 7 | 2.20 | Hf 64% | 2.15 | 1.75 | 1.08 | 1.66 |
| 8 | 2.31 | Hf 65% | 0.60 | 0.37 | 0.28 | 0.42 |
| 9 | 2.52 | Pr 47% | 2.40 | 1.29 | 0.55 | 1.41 |
| 10 | 2.72 | Tb 43% | 1.30 | 1.77 | 0.94 | 1.34 |
| 11 | 2.75 | Tb 49% | 1.56 | 1.14 | 0.57 | 1.09 |
| 12 | 2.98 | Pr 51% | 1.06 | 0.18 | 0.53 | 0.59 |
| 13 | 3.14 | Hf 45% | 0.13 | 0.95 | 0.64 | 0.58 |
| 14 | 3.24 | Hf 33% | 0.74 | 0.87 | 0.77 | 0.80 |
| 15 | 3.38 | F 58% | −0.66 | −0.19 | −0.85 | −0.57 |
| 16 | 3.49 | F 73% | −1.00 | −0.36 | −2.08 | −1.15 |
| 17 | 3.53 | F 60% | −1.00 | −0.09 | −1.15 | −0.75 |
| 18 | 3.63 | F 59% | −0.83 | 0.62 | −1.16 | −0.46 |
| 19 | 3.69 | F 68% | −0.41 | 0.13 | −0.45 | −0.24 |
| 20 | 3.87 | F 62% | −0.20 | 0.06 | −0.46 | −0.20 |
| 21 | 3.94 | Tb 38% | 0.43 | 0.65 | 1.46 | 0.85 |
| 22 | 3.95 | F 64% | 0.33 | 0.49 | −0.46 | 0.12 |
| 23 | 4.05 | F 79% | 0.51 | −0.04 | 0.15 | 0.21 |
| 24 | 4.44 | F 70% | 1.23 | 0.70 | 0.44 | 0.79 |
| 25 | 4.49 | F 55% | 0.51 | 0.26 | 0.54 | 0.44 |
| 26 | 4.55 | F 40% | 0.34 | 0.93 | 1.00 | 0.76 |
| 27 | 4.77 | F 47% | 1.22 | 1.74 | 0.26 | 1.07 |
| 28 | 4.94 | F 84% | 3.19 | 0.43 | 0.13 | 1.25 |
| 29 | 5.03 | F 86% | 0.89 | 0.17 | −0.54 | 0.17 |
| 30 | 5.05 | F 57% | 1.54 | 0.70 | 0.57 | 0.94 |
| 31 | 5.13 | F 80% | 2.21 | 0.38 | 0.35 | 0.98 |
| 32 | 5.29 | F 70% | 2.33 | 1.33 | 0.99 | 1.55 |
| 33 | 5.47 | F 68% | 0.57 | 1.69 | 1.34 | 1.20 |
| 34 | 5.56 | F 71% | 1.31 | 1.32 | 0.90 | 1.18 |
| 35 | 5.67 | F 67% | 1.34 | 1.21 | 0.79 | 1.11 |
| 36 | 5.78 | F 42% | 1.49 | 1.52 | 1.34 | 1.45 |
| 37 | 6.00 | F 80% | 0.27 | 0.79 | 0.42 | 0.50 |
| 38 | 6.43 | F 89% | 2.71 | 1.72 | 1.37 | 1.93 |
| 39 | 6.48 | F 95% | 4.42 | 2.26 | 1.54 | 2.74 |
| 40 | 6.78 | F 87% | 0.81 | 2.12 | 1.30 | 1.41 |
| 41 | 6.83 | F 88% | 2.49 | 0.68 | 1.03 | 1.40 |
| 42 | 6.92 | F 87% | 0.47 | 1.35 | 0.69 | 0.84 |
| 43 | 6.98 | F 94% | 1.96 | 0.47 | 0.68 | 1.04 |
| 44 | 7.05 | F 75% | 0.53 | 0.80 | 0.79 | 0.71 |
| 45 | 7.06 | F 90% | 1.88 | 1.37 | 0.87 | 1.37 |
| 46 | 7.24 | F 69% | 1.39 | 0.82 | 1.22 | 1.14 |
| 47 | 7.30 | F 88% | 1.91 | 1.29 | 1.15 | 1.45 |
| 48 | 7.35 | F 88% | 1.61 | 1.62 | 2.03 | 1.75 |
| 49 | 7.58 | F 94% | 1.94 | 1.14 | 1.10 | 1.39 |
| 50 | 7.59 | F 86% | 1.45 | 1.04 | 1.14 | 1.21 |
| 51 | 7.75 | F 89% | 2.04 | 0.57 | 1.26 | 1.29 |
| 52 | 7.95 | F 91% | 2.83 | 0.53 | 1.23 | 1.53 |
| 53 | 7.97 | F 93% | 2.61 | 1.19 | 1.68 | 1.83 |
| 54 | 8.28 | F 94% | 1.54 | 1.39 | 0.90 | 1.28 |
| 55 | 8.33 | F 87% | 1.39 | 1.10 | 1.46 | 1.32 |
| 56 | 8.44 | F 93% | 0.88 | 0.94 | 0.60 | 0.81 |
| 57 | 8.48 | F 83% | 1.29 | 0.82 | 0.75 | 0.96 |
| 58 | 8.60 | F 92% | 2.48 | 0.68 | 0.78 | 1.31 |
| 59 | 8.62 | F 95% | 1.31 | 1.05 | 0.78 | 1.05 |
| 60 | 8.77 | F 94% | 1.53 | 1.70 | 1.43 | 1.55 |
| 61 | 8.86 | F 96% | 1.22 | 1.25 | 1.15 | 1.21 |
| 62 | 8.98 | F 93% | 1.38 | 1.30 | 1.09 | 1.26 |
| 63 | 9.17 | F 89% | 0.89 | 0.91 | 0.52 | 0.78 |
| 64 | 9.28 | F 96% | 0.65 | 1.12 | 1.00 | 0.93 |
| 65 | 9.39 | F 92% | 3.17 | 0.92 | 0.86 | 1.65 |
| 66 | 9.52 | F 88% | 1.07 | 0.37 | 0.48 | 0.64 |
| 67 | 9.57 | F 89% | 1.22 | 1.15 | 1.56 | 1.31 |
| 68 | 9.72 | F 93% | 1.39 | 1.42 | 1.09 | 1.30 |
| 69 | 9.80 | F 86% | 0.93 | 1.35 | 1.00 | 1.09 |
| 70 | 9.96 | F 94% | 0.70 | 0.62 | 0.56 | 0.63 |
| 71 | 10.00 | F 92% | 1.18 | 1.03 | 1.04 | 1.08 |
| 72 | 10.13 | F 94% | 1.05 | 0.93 | 0.97 | 0.98 |
| 73 | 10.20 | F 95% | 1.34 | 0.86 | 1.05 | 1.09 |
| 74 | 10.43 | F 99% | 0.56 | 0.47 | 0.26 | 0.43 |
| 75 | 10.74 | F 90% | 1.17 | 0.65 | 1.13 | 0.98 |
| 76 | 10.84 | F 99% | 0.49 | 0.45 | 0.20 | 0.38 |
| 77 | 11.09 | F 96% | 0.88 | 0.78 | 0.52 | 0.73 |
| 78 | 11.23 | F 95% | 0.86 | 0.80 | 0.76 | 0.81 |
| 79 | 11.25 | F 96% | 1.30 | 0.83 | 0.74 | 0.96 |
| 80 | 11.32 | F 94% | 1.21 | 0.83 | 0.91 | 0.98 |
| 81 | 11.33 | F 95% | 0.75 | 1.26 | 0.73 | 0.91 |
| 82 | 11.49 | F 94% | 0.98 | 1.23 | 0.67 | 0.96 |
| 83 | 12.24 | F 98% | 2.35 | 0.50 | 0.85 | 1.24 |
| 84 | 12.29 | F 97% | 2.05 | 0.35 | 0.99 | 1.13 |
| 85 | 12.51 | F 96% | 1.47 | 0.60 | 0.89 | 0.99 |
| 86 | 12.55 | F 97% | 1.18 | 1.45 | 1.37 | 1.33 |
| 87 | 12.68 | F 97% | 1.66 | 0.93 | 1.17 | 1.25 |
| 88 | 12.73 | F 96% | 1.40 | 1.03 | 0.80 | 1.08 |
| 89 | 13.07 | F 93% | 0.49 | 1.68 | 3.10 | 1.76 |
| 90 | 13.18 | F 98% | 0.93 | 1.63 | 2.37 | 1.64 |
| 91 | 13.21 | F 97% | 1.19 | 1.18 | 1.53 | 1.30 |
| 92 | 13.46 | F 96% | 1.18 | 1.35 | 1.66 | 1.39 |
| 93 | 13.50 | F 97% | 1.79 | 1.44 | 1.39 | 1.54 |
| 94 | 13.59 | F 99% | 1.75 | 1.16 | 1.43 | 1.45 |
| 95 | 13.73 | F 98% | 1.78 | 1.27 | 1.62 | 1.55 |
| 96 | 13.84 | F 96% | 1.24 | 1.12 | 1.87 | 1.41 |
| 97 | 13.95 | F 98% | 0.99 | 1.32 | 1.48 | 1.26 |
| 98 | 14.35 | F 96% | 0.53 | 1.84 | 1.92 | 1.43 |
| 99 | 14.43 | F 97% | 0.65 | 1.77 | 1.83 | 1.42 |
| 100 | 15.47 | F 98% | 0.39 | 1.16 | 1.81 | 1.12 |
| 101 | 15.77 | F 99% | 0.44 | 0.90 | 0.97 | 0.77 |
| 102 | 16.04 | F 95% | 0.50 | 0.51 | −0.07 | 0.31 |
| 103 | 16.26 | F 91% | 0.34 | 1.13 | 0.87 | 0.78 |
| 104 | 16.46 | F 92% | 0.19 | 1.30 | 1.71 | 1.07 |
| 105 | 17.44 | F 98% | 0.30 | 0.90 | 1.29 | 0.83 |
| 106 | 17.46 | F 99% | 0.27 | 0.90 | 1.44 | 0.87 |
| 107 | 17.68 | F 98% | 0.35 | 0.70 | 1.21 | 0.76 |
| 108 | 18.10 | F 94% | 0.42 | 0.72 | 0.99 | 0.71 |

Over the whole mesh, with the branches numbered by frequency at each wave vector:

| Branch | Range (THz) | Mean γ | Its standard deviation | Heat capacity at 300 K (k) | Mostly |
| --- | --- | --- | --- | --- | --- |
| 1 | 0.27 to 2.09 | 1.03 | 1.56 | 0.995 | Hf 34% |
| 2 | 0.39 to 2.44 | 1.89 | 1.18 | 0.993 | Hf 32% |
| 3 | 0.66 to 2.65 | 2.28 | 0.83 | 0.992 | Hf 33% |
| 4 | 1.24 to 2.78 | 1.68 | 0.88 | 0.990 | Hf 37% |
| 5 | 1.47 to 2.89 | 1.50 | 0.83 | 0.988 | Hf 37% |
| 6 | 1.73 to 3.01 | 1.35 | 0.83 | 0.986 | Hf 38% |
| 7 | 1.91 to 3.12 | 1.03 | 0.89 | 0.985 | Hf 37% |
| 8 | 2.04 to 3.20 | 0.84 | 0.89 | 0.983 | F 38% |
| 9 | 2.23 to 3.30 | 0.77 | 0.68 | 0.982 | F 39% |
| 10 | 2.30 to 3.48 | 0.88 | 0.63 | 0.981 | F 38% |
| 11 | 2.48 to 3.51 | 0.83 | 0.57 | 0.979 | F 40% |
| 12 | 2.53 to 3.67 | 0.72 | 0.67 | 0.978 | F 44% |
| 13 | 2.72 to 3.75 | 0.60 | 0.57 | 0.976 | F 44% |
| 14 | 2.94 to 3.81 | 0.59 | 0.59 | 0.975 | F 46% |
| 15 | 3.13 to 3.90 | 0.45 | 0.56 | 0.973 | F 48% |
| 16 | 3.26 to 3.98 | 0.27 | 0.69 | 0.972 | F 53% |
| 17 | 3.41 to 4.11 | 0.54 | 0.81 | 0.971 | F 50% |
| 18 | 3.58 to 4.20 | 0.52 | 0.78 | 0.969 | F 53% |
| 19 | 3.62 to 4.29 | 0.56 | 0.72 | 0.967 | F 52% |
| 20 | 3.81 to 4.40 | 0.58 | 0.69 | 0.965 | F 54% |
| 21 | 3.91 to 4.45 | 0.53 | 0.68 | 0.964 | F 55% |
| 22 | 4.01 to 4.55 | 0.61 | 0.66 | 0.962 | F 51% |
| 23 | 4.03 to 4.61 | 0.64 | 0.49 | 0.961 | F 54% |
| 24 | 4.23 to 4.68 | 0.72 | 0.41 | 0.958 | F 56% |
| 25 | 4.30 to 4.84 | 0.76 | 0.35 | 0.956 | F 55% |
| 26 | 4.43 to 4.88 | 0.91 | 0.33 | 0.954 | F 54% |
| 27 | 4.65 to 4.94 | 0.93 | 0.29 | 0.952 | F 59% |
| 28 | 4.78 to 5.08 | 0.93 | 0.25 | 0.950 | F 62% |
| 29 | 4.93 to 5.18 | 1.01 | 0.24 | 0.948 | F 59% |
| 30 | 5.03 to 5.30 | 1.12 | 0.25 | 0.945 | F 61% |
| 31 | 5.09 to 5.38 | 1.20 | 0.23 | 0.944 | F 63% |
| 32 | 5.16 to 5.48 | 1.19 | 0.22 | 0.942 | F 61% |
| 33 | 5.29 to 5.59 | 1.17 | 0.21 | 0.939 | F 62% |
| 34 | 5.41 to 5.71 | 1.19 | 0.20 | 0.936 | F 67% |
| 35 | 5.50 to 5.90 | 1.25 | 0.18 | 0.934 | F 68% |
| 36 | 5.63 to 5.98 | 1.24 | 0.17 | 0.932 | F 68% |
| 37 | 5.69 to 6.26 | 1.26 | 0.28 | 0.927 | F 75% |
| 38 | 5.74 to 6.47 | 1.42 | 0.33 | 0.923 | F 80% |
| 39 | 6.09 to 6.66 | 1.44 | 0.40 | 0.919 | F 82% |
| 40 | 6.24 to 6.82 | 1.36 | 0.23 | 0.916 | F 84% |
| 41 | 6.35 to 6.89 | 1.18 | 0.22 | 0.913 | F 81% |
| 42 | 6.42 to 6.98 | 1.13 | 0.24 | 0.909 | F 82% |
| 43 | 6.68 to 7.06 | 1.21 | 0.15 | 0.905 | F 83% |
| 44 | 6.77 to 7.10 | 1.14 | 0.21 | 0.903 | F 83% |
| 45 | 6.89 to 7.19 | 1.09 | 0.25 | 0.901 | F 83% |
| 46 | 6.95 to 7.29 | 1.12 | 0.36 | 0.898 | F 83% |
| 47 | 7.08 to 7.61 | 1.12 | 0.19 | 0.894 | F 85% |
| 48 | 7.22 to 7.68 | 1.23 | 0.26 | 0.891 | F 87% |
| 49 | 7.46 to 7.79 | 1.05 | 0.18 | 0.886 | F 87% |
| 50 | 7.55 to 7.86 | 1.08 | 0.17 | 0.883 | F 90% |
| 51 | 7.69 to 7.95 | 1.21 | 0.20 | 0.879 | F 91% |
| 52 | 7.78 to 8.05 | 1.21 | 0.22 | 0.876 | F 91% |
| 53 | 7.80 to 8.25 | 1.16 | 0.27 | 0.873 | F 91% |
| 54 | 7.91 to 8.33 | 1.06 | 0.27 | 0.870 | F 89% |
| 55 | 8.07 to 8.43 | 1.03 | 0.25 | 0.867 | F 90% |
| 56 | 8.14 to 8.51 | 1.13 | 0.25 | 0.864 | F 89% |
| 57 | 8.25 to 8.59 | 1.16 | 0.24 | 0.861 | F 90% |
| 58 | 8.40 to 8.70 | 1.13 | 0.21 | 0.858 | F 89% |
| 59 | 8.50 to 8.82 | 1.26 | 0.31 | 0.855 | F 91% |
| 60 | 8.56 to 8.94 | 1.40 | 0.25 | 0.852 | F 91% |
| 61 | 8.66 to 9.02 | 1.32 | 0.23 | 0.848 | F 91% |
| 62 | 8.82 to 9.19 | 1.26 | 0.22 | 0.843 | F 91% |
| 63 | 9.06 to 9.33 | 1.10 | 0.21 | 0.838 | F 91% |
| 64 | 9.16 to 9.43 | 1.02 | 0.21 | 0.834 | F 92% |
| 65 | 9.26 to 9.67 | 1.02 | 0.21 | 0.829 | F 93% |
| 66 | 9.37 to 9.79 | 0.96 | 0.15 | 0.825 | F 92% |
| 67 | 9.56 to 9.92 | 0.89 | 0.18 | 0.820 | F 93% |
| 68 | 9.65 to 10.17 | 0.96 | 0.13 | 0.814 | F 93% |
| 69 | 9.76 to 10.31 | 1.07 | 0.20 | 0.810 | F 93% |
| 70 | 9.88 to 10.39 | 0.97 | 0.19 | 0.806 | F 94% |
| 71 | 10.03 to 10.49 | 0.99 | 0.21 | 0.801 | F 94% |
| 72 | 10.13 to 10.62 | 1.00 | 0.27 | 0.797 | F 95% |
| 73 | 10.23 to 10.72 | 0.98 | 0.24 | 0.793 | F 95% |
| 74 | 10.40 to 10.81 | 0.99 | 0.21 | 0.790 | F 95% |
| 75 | 10.59 to 10.92 | 1.00 | 0.19 | 0.785 | F 96% |
| 76 | 10.68 to 11.05 | 1.02 | 0.25 | 0.782 | F 96% |
| 77 | 10.84 to 11.37 | 1.07 | 0.18 | 0.775 | F 97% |
| 78 | 11.01 to 11.49 | 1.10 | 0.14 | 0.771 | F 96% |
| 79 | 11.13 to 11.65 | 1.07 | 0.11 | 0.765 | F 96% |
| 80 | 11.24 to 11.90 | 1.05 | 0.12 | 0.757 | F 96% |
| 81 | 11.40 to 11.97 | 1.05 | 0.16 | 0.750 | F 97% |
| 82 | 11.46 to 12.18 | 1.02 | 0.13 | 0.746 | F 97% |
| 83 | 12.02 to 12.35 | 1.10 | 0.10 | 0.736 | F 98% |
| 84 | 12.08 to 12.44 | 1.09 | 0.09 | 0.732 | F 98% |
| 85 | 12.32 to 12.63 | 1.16 | 0.10 | 0.724 | F 98% |
| 86 | 12.41 to 12.69 | 1.18 | 0.10 | 0.721 | F 98% |
| 87 | 12.61 to 12.84 | 1.17 | 0.08 | 0.716 | F 97% |
| 88 | 12.72 to 13.08 | 1.31 | 0.15 | 0.710 | F 97% |
| 89 | 12.94 to 13.18 | 1.49 | 0.10 | 0.705 | F 96% |
| 90 | 12.99 to 13.26 | 1.42 | 0.13 | 0.702 | F 96% |
| 91 | 13.05 to 13.40 | 1.52 | 0.10 | 0.698 | F 97% |
| 92 | 13.11 to 13.50 | 1.54 | 0.13 | 0.695 | F 96% |
| 93 | 13.23 to 13.68 | 1.39 | 0.15 | 0.688 | F 96% |
| 94 | 13.42 to 13.79 | 1.33 | 0.19 | 0.684 | F 96% |
| 95 | 13.53 to 13.93 | 1.27 | 0.22 | 0.679 | F 96% |
| 96 | 13.70 to 14.07 | 1.20 | 0.19 | 0.673 | F 95% |
| 97 | 13.88 to 14.33 | 1.16 | 0.33 | 0.665 | F 95% |
| 98 | 14.15 to 14.42 | 1.24 | 0.27 | 0.658 | F 95% |
| 99 | 14.40 to 15.50 | 1.18 | 0.11 | 0.633 | F 94% |
| 100 | 14.88 to 15.84 | 0.88 | 0.18 | 0.616 | F 96% |
| 101 | 15.23 to 16.04 | 0.66 | 0.23 | 0.609 | F 96% |
| 102 | 15.32 to 16.12 | 0.62 | 0.22 | 0.604 | F 95% |
| 103 | 15.46 to 16.38 | 0.89 | 0.18 | 0.597 | F 94% |
| 104 | 15.63 to 16.55 | 1.04 | 0.10 | 0.590 | F 93% |
| 105 | 17.34 to 17.73 | 0.88 | 0.03 | 0.537 | F 99% |
| 106 | 17.46 to 17.90 | 0.86 | 0.04 | 0.534 | F 98% |
| 107 | 17.66 to 18.02 | 0.77 | 0.03 | 0.527 | F 98% |
| 108 | 17.85 to 18.20 | 0.76 | 0.05 | 0.523 | F 97% |

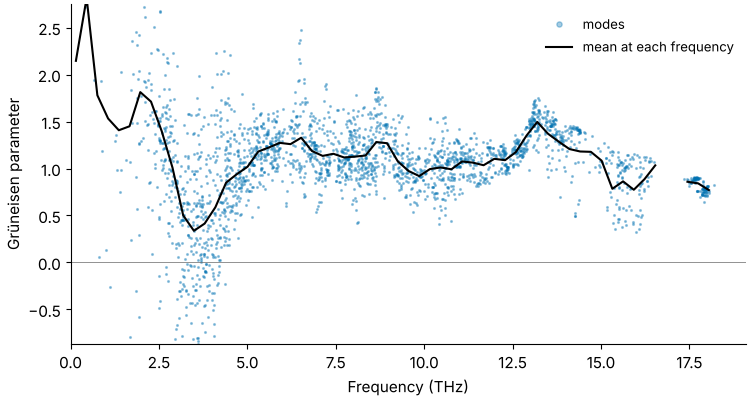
The volume Grüneisen parameters of 2,500 modes of S61 picked at random from the mesh, of which 26 lie outside the plot. A positive one softens as the crystal swells. Modes with a negative one hold 4.2% of the heat capacity at 300 K.

#### Expansion to first order

Warming at a fixed cell builds up a thermal pressure, positive in compression, whose slope with temperature is Σ c·γᵢ/V over the modes, where c is a mode's heat capacity. Letting the cell yield turns that into α = S·Σ c·γ/V. At 300 K, Cv = 2.5177 k per atom and V = 12.265 Å³ per atom, so Cv/V = 2.8341 MPa/K.

| Direction | γ, weighted by heat capacity | Thermal pressure's slope (MPa/K) | α (10⁻⁶/K) |
| --- | --- | --- | --- |
| xx | 1.388 | 3.933 | 17.09 |
| yy | 0.944 | 2.675 | 8.70 |
| zz | 0.855 | 2.422 | 4.96 |
| yz | 0.201 | 0.569 | 6.52 |
| xz | 0.059 | 0.169 | −3.88 |
| xy | 0.097 | 0.275 | 1.59 |

The first three add up to a volume coefficient of 30.8×10⁻⁶/K, and the shears are engineering strains. The tensor's principal values are 2.8, 10.6, 17.4×10⁻⁶/K. Zero-point motion alone swells the static cell by 0.75% in volume. The heat capacity at constant pressure adds T·V·α·C·α, which is 0.0282 k per atom at 300 K.

| T (K) | γ = αBV/Cv | α along a (10⁻⁶/K) | along b | along c | α volume | Volume over the static one (%) | Cp (J/(K mol of atoms)) |
| --- | --- | --- | --- | --- | --- | --- | --- |
| 30 | 1.305 | 1.97 | 0.05 | 0.12 | 2.21 | 0.748 | 1.216 |
| 40 | 1.162 | 3.32 | 0.19 | 0.09 | 3.71 | 0.751 | 2.296 |
| 50 | 1.095 | 4.64 | 0.47 | 0.07 | 5.34 | 0.756 | 3.505 |
| 75 | 1.050 | 7.58 | 1.60 | 0.27 | 9.69 | 0.775 | 6.640 |
| 100 | 1.047 | 9.95 | 2.92 | 0.77 | 13.97 | 0.804 | 9.604 |
| 125 | 1.049 | 11.81 | 4.16 | 1.43 | 17.78 | 0.844 | 12.205 |
| 150 | 1.052 | 13.25 | 5.23 | 2.09 | 20.98 | 0.893 | 14.389 |
| 200 | 1.054 | 15.19 | 6.85 | 3.21 | 25.70 | 1.010 | 17.624 |
| 250 | 1.055 | 16.36 | 7.92 | 4.01 | 28.75 | 1.147 | 19.747 |
| 300 | 1.055 | 17.09 | 8.63 | 4.56 | 30.75 | 1.296 | 21.168 |
| 350 | 1.055 | 17.57 | 9.11 | 4.95 | 32.11 | 1.453 | 22.152 |
| 400 | 1.055 | 17.90 | 9.45 | 5.22 | 33.05 | 1.616 | 22.860 |
| 450 | 1.055 | 18.14 | 9.70 | 5.42 | 33.74 | 1.783 | 23.389 |
| 500 | 1.055 | 18.31 | 9.88 | 5.58 | 34.24 | 1.953 | 23.796 |
| 600 | 1.054 | 18.54 | 10.13 | 5.78 | 34.93 | 2.300 | 24.383 |
| 700 | 1.054 | 18.69 | 10.29 | 5.91 | 35.36 | 2.651 | 24.791 |
| 800 | 1.054 | 18.78 | 10.39 | 6.00 | 35.64 | 3.006 | 25.098 |
| 900 | 1.054 | 18.85 | 10.46 | 6.06 | 35.84 | 3.364 | 25.345 |
| 1000 | 1.054 | 18.89 | 10.51 | 6.10 | 35.98 | 3.723 | 25.554 |

Under 30 K the mesh is too coarse for the few modes that count.

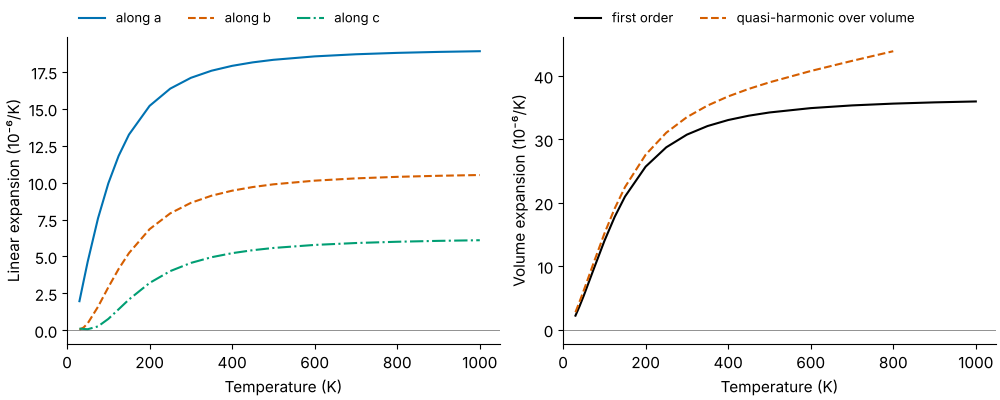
The coefficients of thermal expansion of S61, along the conventional cell's axes to first order (left) and of its volume (right). The quasi-harmonic curve ends where its least free energy leaves the volumes in the fit, or at 1,000 K.

#### The quasi-harmonic approximation over volume

At each of these volumes the cell's shape and the atoms were relaxed in the static potential, and the phonons were calculated again. Energies are in meV per atom, the static one being measured from the static minimum.

| Change (%) | Volume (Å³/atom) | Static energy | Static pressure (GPa) | Lowest mode (THz) | Mean (THz) | Phonons' free energy at 0 K | 300 K | 600 K | 900 K | In the fit |
| --- | --- | --- | --- | --- | --- | --- | --- | --- | --- | --- |
| −3.5 | 11.836 | 4.93 | 3.808 | 0.29 | 8.863 | 54.98 | 22.97 | −73.24 | −207.54 | yes |
| −2.0 | 12.019 | 1.56 | 2.080 | 0.28 | 8.718 | 54.08 | 21.51 | −75.80 | −211.27 | yes |
| −1.0 | 12.142 | 0.39 | 1.007 | 0.28 | 8.625 | 53.50 | 20.54 | −77.50 | −213.75 | yes |
| 0.0 | 12.265 | 0.00 | 0.000 | 0.27 | 8.534 | 52.94 | 19.58 | −79.20 | −216.24 | yes |
| 1.0 | 12.387 | 0.36 | −0.937 | 0.27 | 8.446 | 52.39 | 18.62 | −80.92 | −218.75 | yes |
| 2.0 | 12.510 | 1.41 | −1.797 | 0.26 | 8.361 | 51.87 | 17.67 | −82.61 | −221.24 | yes |
| 3.5 | 12.694 | 4.14 | −2.917 | 0.21 | 8.244 | 51.14 | 16.29 | −85.09 | −224.88 | yes |
| 5.0 | 12.878 | 8.02 | −3.785 | 0.12i | 8.143 | 50.52 | 15.09 | −87.26 | −228.06 | no |
| 7.0 | 13.123 | 14.40 | −4.448 | 0.33i | 8.044 | 49.90 | 13.80 | −89.60 | −231.48 | no |
| 9.5 | 13.430 | 23.38 | −4.808 | 0.64i | 7.954 | 49.34 | 12.54 | −91.89 | −234.82 | no |

Modes that are imaginary or under 0.1 THz are left out of the sums, and take their entropy with them. So the fit uses the longest run of volumes round the static one in which a real lowest mode keeps a third of its frequency, the share that is left out changes by under 0.05%, the cell relaxed, and the results lie on smooth curves.

The static energy is fitted by a third-order Birch–Murnaghan curve, which gives the calculated pressures within 0.05 GPa, and the phonons' free energy by a parabola, which misses it at 300 K by at most 0.013 meV per atom. Their sum F is least at the equilibrium volume. There B = V·∂²F/∂V², α = (∂s/∂V)/B with s the entropy, and Cp = Cv + T·V·B·α².

| T (K) | Volume (Å³/atom) | B (GPa) | α volume (10⁻⁶/K) | The same to first order | Cp (J/(K mol of atoms)) |
| --- | --- | --- | --- | --- | --- |
| 0 | 12.3564 | 94.2 | 0.0 | 0.0 | 0.000 |
| 50 | 12.3579 | 94.0 | 6.2 | 5.3 | 3.551 |
| 75 | 12.3605 | 93.7 | 10.7 | 9.7 | 6.712 |
| 100 | 12.3646 | 93.3 | 15.1 | 14.0 | 9.694 |
| 125 | 12.3700 | 92.9 | 19.1 | 17.8 | 12.306 |
| 150 | 12.3764 | 92.4 | 22.5 | 21.0 | 14.492 |
| 200 | 12.3919 | 91.4 | 27.6 | 25.7 | 17.723 |
| 250 | 12.4101 | 90.4 | 31.1 | 28.8 | 19.837 |
| 300 | 12.4303 | 89.3 | 33.5 | 30.8 | 21.249 |
| 350 | 12.4517 | 88.2 | 35.3 | 32.1 | 22.228 |
| 400 | 12.4743 | 87.2 | 36.8 | 33.1 | 22.933 |
| 450 | 12.4975 | 86.1 | 38.0 | 33.7 | 23.460 |
| 500 | 12.5215 | 84.9 | 39.0 | 34.2 | 23.870 |
| 600 | 12.5717 | 82.7 | 40.8 | 34.9 | 24.470 |
| 700 | 12.6241 | 80.4 | 42.4 | 35.4 | 24.901 |
| 800 | 12.6786 | 78.2 | 43.9 | 35.6 | 25.243 |

By 900 K the least free energy has left the volumes in the fit, and no value is given.

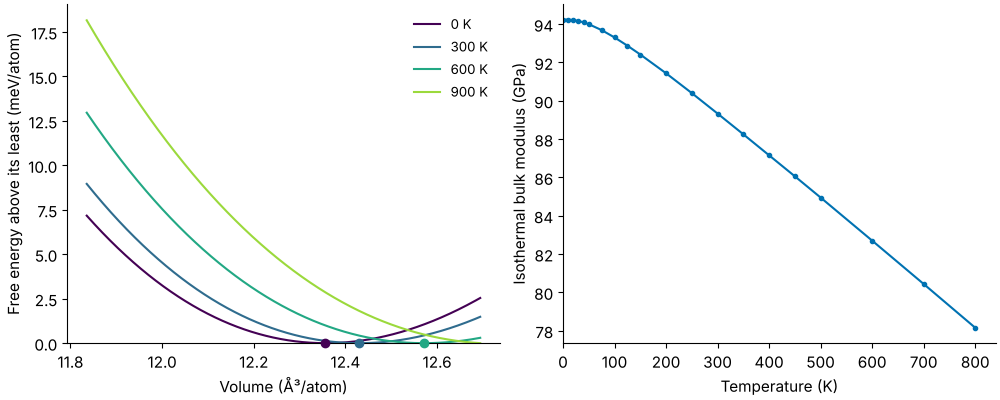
The fitted quasi-harmonic free energy of S61 against volume, each curve measured from its own lowest value, with a dot on each minimum that lies inside the range (left). The bulk modulus is the curvature at the minimum (right).

#### Error bars

The first-order calculation was repeated with a supercell of 216 atoms, a mesh of 10×6×4 and strains of ±1.0%. Its lowest mode is 0.73i THz. At 300 K the two runs give the following.

| Run | α along a (10⁻⁶/K) | along b | along c | α volume | γ = αBV/Cv | Static B (GPa) | Cp (J/(K mol of atoms)) | Entropy (J/(K mol of atoms)) |
| --- | --- | --- | --- | --- | --- | --- | --- | --- |
| Main | 17.09 | 8.63 | 4.56 | 30.75 | 1.06 | 97.24 | 21.17 | 23.19 |
| Repeated | 17.37 | 8.64 | 4.49 | 30.95 | 1.06 | 97.18 | 21.15 | 23.20 |

The fit over volume was repeated without an outer volume.

| Fit | B (GPa) | α volume (10⁻⁶/K) |
| --- | --- | --- |
| All volumes | 89.33 | 33.51 |
| Without the smallest | 89.50 | 33.42 |
| Without the largest | 90.37 | 33.50 |

| Value | Source | Arithmetic | Change |
| --- | --- | --- | --- |
| Volume expansion, first order (10⁻⁶/K) | supercell, mesh and strain | 30.95 − 30.75 | 0.20 |
| Volume expansion, first order (10⁻⁶/K) | the two theories | 33.51 − 30.75 | 2.76 |
| Volume expansion, quasi-harmonic over volume (10⁻⁶/K) | the two theories | 30.75 − 33.51 | −2.76 |
| Volume expansion, quasi-harmonic over volume (10⁻⁶/K) | the fit's range | 33.42 − 33.51 | −0.09 |
| Grüneisen parameter, αBV/Cv | supercell, mesh and strain | 1.06 − 1.06 | 0.00 |
| Grüneisen parameter, αBV/Cv | the two theories | 2.76 × 0.0343, which is BV/Cv in 10⁶ K | 0.09 |
| Cp (J/(K mol of atoms)) | supercell, mesh and strain | 21.15 − 21.17 | −0.02 |
| Cp (J/(K mol of atoms)) | the expansion's bar | 2 × 2.77/30.75 × 0.23, which is Cp − Cv | 0.04 |
| Vibrational entropy (J/(K mol of atoms)) | supercell, mesh and strain | 23.20 − 23.19 | 0.01 |
| Static bulk modulus (GPa) | supercell, mesh and strain | 97.18 − 97.24 | −0.06 |
| Bulk modulus, quasi-harmonic over volume (GPa) | the fit's range | 90.37 − 89.33 | 1.04 |

A value's bar is the root of the sum of the squares of its changes, and at least one in the last place that is printed.

### The polymorph's values

| At 300 K | Value | Error bar | The bar covers |
| --- | --- | --- | --- |
| Volume expansion, first order (10⁻⁶/K) | 30.8 | ±2.8 | supercell, mesh and strain; the two theories |
| Volume expansion, quasi-harmonic over volume (10⁻⁶/K) | 33.5 | ±2.8 | the two theories; the fit's range |
| Grüneisen parameter, αBV/Cv | 1.06 | ±0.09 | supercell, mesh and strain; the two theories |
| Cp (J/(K mol of atoms)) | 21.17 | ±0.04 | supercell, mesh and strain; the expansion's bar |
| Vibrational entropy (J/(K mol of atoms)) | 23.19 | ±0.01 | supercell, mesh and strain |
| Static bulk modulus (GPa) | 97.2 | ±0.1 | supercell, mesh and strain |
| Bulk modulus, quasi-harmonic over volume (GPa) | 89.3 | ±1.0 | the fit's range |
| Cp (J/(g K)) | 0.413 | ±0.001 | supercell, mesh and strain; the expansion's bar |
| Debye temperature of the hot limit, from the mean square frequency (K) | 591 | not calculated | nothing |

The linear expansion of S61 at 300 K, to first order and in 10⁻⁶/K, is:

| Run | Along a | Along b | Along c | Least principal value | Middle | Greatest |
| --- | --- | --- | --- | --- | --- | --- |
| Main | 17.1 | 8.6 | 4.6 | 2.8 | 10.6 | 17.4 |
| Repeated with other settings | 17.4 | 8.6 | 4.5 | 2.6 | 10.6 | 17.7 |

No bar covers anharmonicity beyond the quasi-harmonic level or the functional's error. With the force constants interpolated between the supercell's own wave vectors, S61 has imaginary modes down to 0.30i THz, which are left out of any sum that meets them. At q = (0, 1/8, −1/4) in the conventional cell's reciprocal axes, interpolation gives 0.30i THz, and a supercell that holds that wave vector gives 0.48 THz. So that mode is an artefact of the interpolation. No separate long-range electric term is added to the phonons, so the splitting of longitudinal from transverse optical modes is missing at Γ and rough near it. Values above room temperature assume that the phase survives.

## Powder patterns and thermal motion of polymorph S61

DFT here is VASP in r²SCAN+rVV10.

The phonons here are calculated in the learned interatomic potential that was used for the structure search.

A powder pattern is how a laboratory would recognise the phase. The lines' places follow from the cell by Bragg's law, λ = 2d sin θ, and their strengths from the structure factor F = Σ f·exp(−2π² g·U·g)·exp(2πi g·r), summed over the atoms. Here g is the reciprocal vector of length 1/d, r an atom's place, U its tensor of mean square displacements, and f its scattering strength. For X-rays f starts at the atomic number and falls with sin θ/λ, and for neutrons it's a fixed length, which doesn't grow with the atomic number. Both come from standard tables for neutral, natural atoms. The wavelength is set to λ = 1.5406 Å (copper Kα₁) throughout.

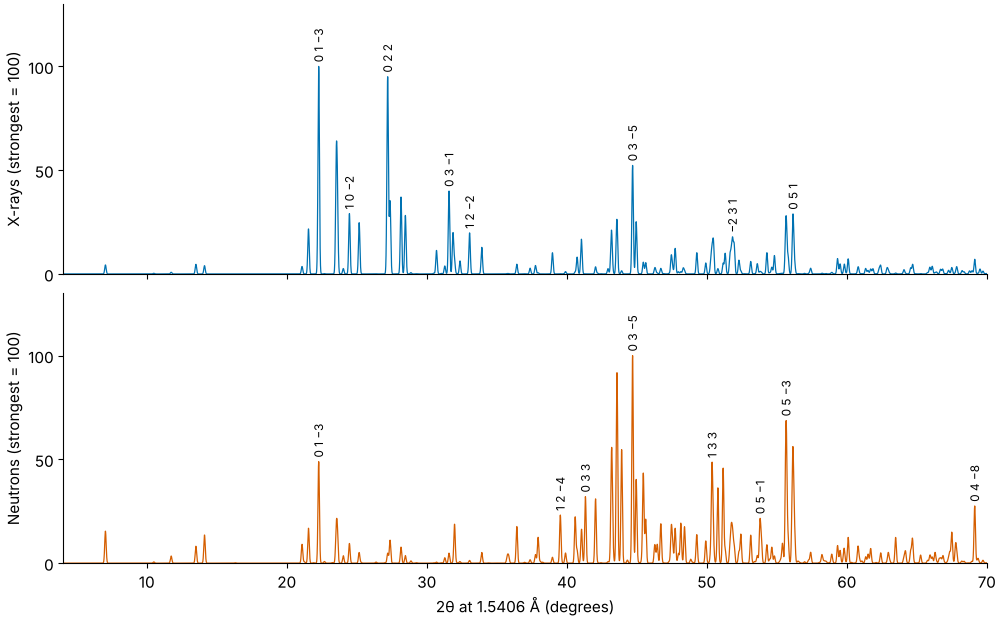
The calculated powder pattern of S61, for X-rays (top) and neutrons (bottom). Lines are given a full width of 0.12°, and some strong peaks are labelled, in the conventional cell of S61, by the reflection that adds the most at their top.

### Polymorph S61

DFT's static cell, in P-1, has a = 4.150, b = 8.543 and c = 12.697 Å, with α = 98.0°, β = 95.3° and γ = 96.9°. The thermal strain comes from the learned potential's phonons in twelve strained cells. To first order it is the elastic compliance times Σ E·γ/V, where E is a mode's energy with its zero-point part, γ its Grüneisen tensor and V the volume. At 300 K that gives 0.64%, 0.39% and 0.25% along a, b and c. The cell then has a = 4.176, b = 8.577 and c = 12.728 Å, with α = 97.9°, β = 95.4° and γ = 96.9°, which is 1.3% larger in volume. The fractional coordinates are left as DFT's.

#### Thermal motion

An atom of mass m has U = Σ E·e·e*/(m·ω²), averaged over the mesh's wave vectors and summed over the branches, where E is a mode's energy with its zero-point part and e the atom's part of its eigenvector. These come from the learned potential's harmonic phonons, on a mesh of 14×6×4. A finite mesh misses a little of the longest waves' motion. At 300 K the distinct sites have the following, in Å², with B = 8π²U for the mean.

| Element and Wyckoff letter | x | y | z | Least U | Middle | Greatest | Mean U | B |
| --- | --- | --- | --- | --- | --- | --- | --- | --- |
| F i | 0.7679 | 0.7316 | 0.7978 | 0.0063 | 0.0069 | 0.0110 | 0.0081 | 0.64 |
| F i | 0.8202 | 0.8280 | 0.0993 | 0.0056 | 0.0107 | 0.0151 | 0.0105 | 0.83 |
| F i | 0.7978 | 0.1160 | 0.0653 | 0.0055 | 0.0099 | 0.0181 | 0.0112 | 0.88 |
| F i | 0.7534 | 0.4168 | 0.1435 | 0.0052 | 0.0098 | 0.0130 | 0.0093 | 0.74 |
| F i | 0.7644 | 0.3751 | 0.8081 | 0.0057 | 0.0099 | 0.0188 | 0.0115 | 0.90 |
| F i | 0.7645 | 0.5798 | 0.9857 | 0.0064 | 0.0075 | 0.0110 | 0.0083 | 0.65 |
| F i | 0.6100 | 0.5196 | 0.3293 | 0.0066 | 0.0094 | 0.0132 | 0.0097 | 0.77 |
| F i | 0.7575 | 0.2306 | 0.2895 | 0.0063 | 0.0069 | 0.0108 | 0.0080 | 0.63 |
| F i | 0.8486 | 0.3266 | 0.6135 | 0.0054 | 0.0083 | 0.0152 | 0.0097 | 0.76 |
| F i | 0.8300 | 0.6052 | 0.5706 | 0.0055 | 0.0112 | 0.0189 | 0.0119 | 0.94 |
| F i | 0.7702 | 0.9187 | 0.6517 | 0.0053 | 0.0102 | 0.0143 | 0.0099 | 0.78 |
| F i | 0.7507 | 0.8730 | 0.2964 | 0.0057 | 0.0109 | 0.0203 | 0.0123 | 0.97 |
| F i | 0.7628 | 0.0815 | 0.4807 | 0.0062 | 0.0071 | 0.0117 | 0.0083 | 0.66 |
| F i | 0.6336 | 0.0259 | 0.8380 | 0.0071 | 0.0111 | 0.0132 | 0.0105 | 0.83 |
| Pr i | 0.6925 | 0.7972 | 0.4663 | 0.0045 | 0.0049 | 0.0058 | 0.0051 | 0.40 |
| Tb i | 0.6980 | 0.3063 | 0.9691 | 0.0043 | 0.0048 | 0.0076 | 0.0056 | 0.44 |
| Hf i | 0.9434 | 0.5431 | 0.7187 | 0.0037 | 0.0041 | 0.0052 | 0.0043 | 0.34 |
| Hf i | 0.9283 | 0.0397 | 0.2087 | 0.0037 | 0.0041 | 0.0055 | 0.0044 | 0.35 |

| T (K) | Mean U of F | Mean U of Pr | Mean U of Tb | Mean U of Hf |
| --- | --- | --- | --- | --- |
| 0 | 0.0036 | 0.0010 | 0.0010 | 0.0008 |
| 100 | 0.0047 | 0.0019 | 0.0021 | 0.0016 |
| 200 | 0.0071 | 0.0035 | 0.0038 | 0.0030 |
| 300 | 0.0099 | 0.0051 | 0.0056 | 0.0044 |
| 400 | 0.0129 | 0.0067 | 0.0074 | 0.0058 |
| 600 | 0.0189 | 0.0100 | 0.0110 | 0.0087 |
| 900 | 0.0280 | 0.0150 | 0.0165 | 0.0130 |

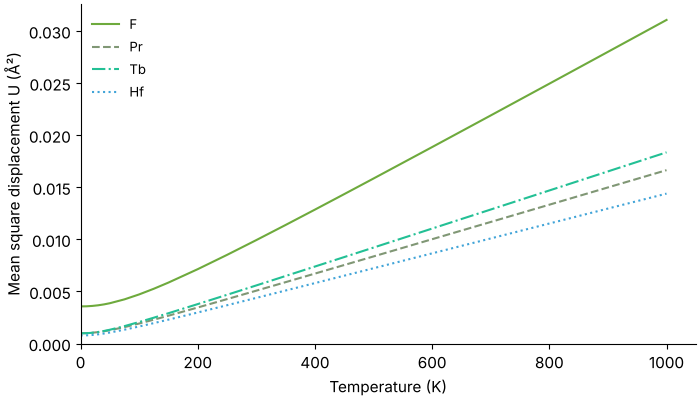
The harmonic mean square displacement along one direction in S61, averaged over directions and over each element's atoms. What remains at 0 K is zero-point motion.

#### The strongest X-ray line, worked through

For 0 1 −3, d = 3.9867 Å, so 2θ = 22.28° and sin θ/λ = 0.1254 per Å. Each element's sum is over its atoms in the calculated cell of 36, and holds their phases and thermal factors.

| Element | f (electrons) | Sum, real part | Imaginary part |
| --- | --- | --- | --- |
| F | 7.95 | −1.709 | 0.000 |
| Pr | 52.57 | −1.595 | 0.000 |
| Tb | 58.96 | −1.602 | 0.000 |
| Hf | 66.02 | −3.212 | 0.000 |

Adding f times each sum gives |F| = 404.0 electrons. The line's strength is |F|² times the number of equivalent reflections, 2, times the Lorentz and polarisation factor (1 + cos²2θ)/(sin²θ·cos θ) = 50.7. Neutrons have the same form without the factor 1 + cos²2θ.

#### Lines

From 2θ = 3.1° to 70°, 179 distinct reflections reach 1% of the strongest for X-rays or for neutrons. These are the 150 strongest. Reflections that overlap are listed apart.

| h k l | d (Å) | 2θ (°) | Equivalents | X-ray F (electrons) | X-ray strength (strongest = 100) | Neutron F (fm) | Neutron strength (strongest = 100) |
| --- | --- | --- | --- | --- | --- | --- | --- |
| 0 0 1 | 12.5294 | 7.05 | 2 | 26.1 | 4.3 | 9.6 | 21.9 |
| 0 1 −1 | 7.5291 | 11.74 | 2 | 18.8 | 0.8 | 7.6 | 4.9 |
| 0 1 1 | 6.5479 | 13.51 | 2 | 52.1 | 4.6 | 13.4 | 11.6 |
| 0 0 2 | 6.2647 | 14.13 | 2 | 50.5 | 4.0 | 18.0 | 19.3 |
| 0 2 0 | 4.2090 | 21.09 | 2 | 72.5 | 3.6 | 21.9 | 12.9 |
| 1 0 0 | 4.1199 | 21.55 | 2 | 181.8 | 21.7 | 30.4 | 23.9 |
| 0 1 −3 | 3.9867 | 22.28 | 2 | 404.0 | 100.0 | 53.5 | 69.5 |
| −1 1 1 | 3.7771 | 23.53 | 2 | 301.7 | 49.7 | 31.4 | 21.5 |
| 0 2 −2 | 3.7646 | 23.61 | 2 | 255.9 | 35.5 | 30.4 | 20.1 |
| 1 −1 1 | 3.6989 | 24.04 | 2 | 70.5 | 2.6 | 15.6 | 5.1 |
| 1 0 −2 | 3.6341 | 24.47 | 2 | 240.3 | 29.1 | 25.8 | 13.5 |
| 1 1 −1 | 3.5350 | 25.17 | 2 | 222.7 | 23.5 | 16.8 | 5.4 |
| 1 0 2 | 3.2778 | 27.18 | 2 | 274.4 | 30.4 | 8.6 | 1.2 |
| 0 2 2 | 3.2739 | 27.22 | 2 | 413.6 | 68.8 | 18.6 | 5.7 |
| 1 1 1 | 3.2550 | 27.38 | 2 | 295.8 | 34.8 | 31.0 | 15.7 |
| 1 −2 0 | 3.1663 | 28.16 | 2 | 314.6 | 37.0 | 26.6 | 11.0 |
| 0 0 4 | 3.1324 | 28.47 | 2 | 277.8 | 28.2 | 18.5 | 5.2 |
| −1 1 3 | 2.9104 | 30.70 | 2 | 191.0 | 11.4 | 7.4 | 0.7 |
| 1 −2 2 | 2.8567 | 31.29 | 2 | 113.5 | 3.8 | 17.1 | 3.7 |
| 0 3 −1 | 2.8301 | 31.59 | 2 | 369.5 | 39.9 | 23.4 | 6.8 |
| 1 −1 3 | 2.8056 | 31.87 | 2 | 257.4 | 19.0 | 3.8 | 0.2 |
| −1 2 2 | 2.7960 | 31.98 | 2 | 146.3 | 6.1 | 46.7 | 26.5 |
| 1 2 0 | 2.7631 | 32.37 | 2 | 145.6 | 5.9 | 5.6 | 0.4 |
| 1 2 −2 | 2.7075 | 33.06 | 2 | 273.1 | 19.8 | 12.7 | 1.8 |
| 1 0 −4 | 2.6400 | 33.93 | 2 | 226.1 | 12.8 | 25.8 | 7.3 |
| 0 3 −3 | 2.5097 | 35.75 | 2 | 10.1 | 0.0 | 17.4 | 3.0 |
| 0 1 −5 | 2.5066 | 35.79 | 2 | 12.4 | 0.0 | 16.0 | 2.5 |
| 1 1 3 | 2.5023 | 35.86 | 2 | 13.9 | 0.0 | 19.4 | 3.7 |
| 1 −3 1 | 2.4642 | 36.43 | 2 | 148.0 | 4.7 | 51.2 | 25.1 |
| −1 3 1 | 2.4038 | 37.38 | 2 | 108.6 | 2.4 | 14.9 | 2.0 |
| 1 2 2 | 2.3802 | 37.76 | 2 | 143.3 | 4.1 | 25.5 | 5.8 |
| 1 0 4 | 2.3690 | 37.95 | 2 | 53.4 | 0.6 | 44.6 | 17.7 |
| 0 1 5 | 2.3090 | 38.98 | 2 | 235.1 | 10.2 | 21.3 | 3.8 |
| 1 2 −4 | 2.2774 | 39.54 | 2 | 23.1 | 0.1 | 63.2 | 32.9 |
| 1 −2 4 | 2.2571 | 39.91 | 2 | 78.9 | 1.1 | 28.9 | 6.8 |
| 1 3 −1 | 2.2203 | 40.60 | 2 | 72.2 | 0.9 | 63.3 | 31.5 |
| 1 1 −5 | 2.2130 | 40.74 | 2 | 219.8 | 8.1 | 33.0 | 8.5 |
| −1 2 4 | 2.1977 | 41.04 | 2 | 257.9 | 11.0 | 27.5 | 5.8 |
| 1 −3 3 | 2.1965 | 41.06 | 2 | 193.8 | 6.2 | 48.1 | 17.8 |
| 0 3 3 | 2.1826 | 41.33 | 2 | 6.4 | 0.0 | 77.3 | 45.5 |
| −1 1 5 | 2.1468 | 42.06 | 2 | 148.3 | 3.4 | 77.2 | 44.0 |
| 0 4 0 | 2.1045 | 42.94 | 2 | 130.3 | 2.5 | 11.0 | 0.9 |
| 1 3 −3 | 2.0939 | 43.17 | 2 | 292.7 | 12.6 | 64.7 | 29.6 |
| 0 4 −2 | 2.0918 | 43.22 | 2 | 77.9 | 0.9 | 37.9 | 10.1 |
| 1 3 1 | 2.0916 | 43.22 | 2 | 262.4 | 10.1 | 80.5 | 45.6 |
| 0 0 6 | 2.0882 | 43.29 | 2 | 55.9 | 0.5 | 35.6 | 8.9 |
| 1 −1 5 | 2.0763 | 43.55 | 2 | 285.5 | 11.8 | 75.5 | 39.6 |
| −1 3 3 | 2.0744 | 43.60 | 2 | 342.5 | 16.9 | 120.1 | 100.0 |
| 2 0 0 | 2.0599 | 43.92 | 2 | 103.8 | 1.5 | 106.5 | 77.6 |
| 1 0 5 | 2.0418 | 44.33 | 2 | 15.3 | 0.0 | 17.6 | 2.1 |
| 0 3 −5 | 2.0260 | 44.69 | 2 | 450.4 | 27.6 | 116.0 | 89.4 |
| 2 0 −2 | 2.0253 | 44.71 | 2 | 430.6 | 25.2 | 90.3 | 54.1 |
| 2 −1 1 | 2.0147 | 44.96 | 2 | 432.8 | 25.2 | 93.4 | 57.3 |
| 2 0 1 | 1.9972 | 45.37 | 2 | 17.3 | 0.0 | 19.7 | 2.5 |
| 0 2 −6 | 1.9934 | 45.47 | 2 | 207.1 | 5.6 | 97.1 | 60.7 |
| 1 −4 0 | 1.9862 | 45.64 | 2 | 204.1 | 5.4 | 68.2 | 29.8 |
| 2 1 −1 | 1.9602 | 46.28 | 2 | 126.4 | 2.0 | 40.6 | 10.3 |
| 2 −2 0 | 1.9578 | 46.34 | 2 | 106.6 | 1.4 | 23.4 | 3.4 |
| 1 0 −6 | 1.9529 | 46.46 | 2 | 59.3 | 0.4 | 45.1 | 12.6 |
| 1 −4 2 | 1.9429 | 46.71 | 2 | 144.7 | 2.6 | 65.4 | 26.3 |
| 1 2 4 | 1.9139 | 47.47 | 2 | 270.6 | 8.7 | 62.9 | 23.7 |
| −2 1 3 | 1.9105 | 47.56 | 2 | 110.0 | 1.4 | 22.9 | 3.1 |
| 0 4 2 | 1.9104 | 47.56 | 2 | 101.5 | 1.2 | 39.7 | 9.4 |
| 1 1 5 | 1.9035 | 47.74 | 2 | 324.2 | 12.3 | 63.5 | 23.9 |
| 2 0 2 | 1.8949 | 47.97 | 2 | 96.4 | 1.1 | 33.7 | 6.7 |
| −2 2 2 | 1.8886 | 48.14 | 2 | 96.7 | 1.1 | 68.0 | 27.0 |
| 0 4 −4 | 1.8823 | 48.31 | 2 | 152.5 | 2.7 | 0.2 | 0.0 |
| 2 1 1 | 1.8788 | 48.41 | 2 | 112.6 | 1.4 | 65.6 | 24.9 |
| 2 1 −3 | 1.8629 | 48.85 | 2 | 8.9 | 0.0 | 21.7 | 2.7 |
| −1 4 2 | 1.8474 | 49.29 | 2 | 306.5 | 10.2 | 57.7 | 18.7 |
| 1 2 −6 | 1.8252 | 49.93 | 2 | 221.6 | 5.2 | 51.7 | 14.7 |
| 1 3 −5 | 1.8129 | 50.29 | 2 | 235.4 | 5.8 | 37.3 | 7.6 |
| 1 3 3 | 1.8099 | 50.38 | 2 | 313.9 | 10.2 | 108.1 | 63.2 |
| 0 1 −7 | 1.8067 | 50.47 | 2 | 380.2 | 14.9 | 52.4 | 14.8 |
| 1 4 −2 | 1.7960 | 50.79 | 2 | 157.7 | 2.5 | 97.8 | 51.1 |
| 1 0 6 | 1.7838 | 51.17 | 2 | 223.2 | 5.0 | 110.9 | 64.9 |
| 1 4 0 | 1.7791 | 51.31 | 2 | 315.1 | 9.9 | 41.5 | 9.1 |
| 0 2 6 | 1.7681 | 51.65 | 2 | 287.4 | 8.1 | 39.3 | 8.0 |
| 2 2 −2 | 1.7675 | 51.67 | 2 | 63.9 | 0.4 | 25.0 | 3.2 |
| 1 −2 6 | 1.7650 | 51.75 | 2 | 304.4 | 9.0 | 64.2 | 21.3 |
| −2 3 1 | 1.7621 | 51.84 | 2 | 387.1 | 14.6 | 58.4 | 17.6 |
| 2 2 0 | 1.7586 | 51.95 | 2 | 374.4 | 13.6 | 47.2 | 11.5 |
| 1 −4 4 | 1.7480 | 52.29 | 2 | 262.3 | 6.6 | 38.3 | 7.5 |
| 0 2 −7 | 1.7440 | 52.42 | 2 | 44.2 | 0.2 | 23.9 | 2.9 |
| 0 3 5 | 1.7437 | 52.43 | 2 | 113.0 | 1.2 | 57.5 | 16.8 |
| −1 2 6 | 1.7223 | 53.14 | 2 | 254.5 | 6.0 | 61.8 | 18.9 |
| 1 1 −7 | 1.7082 | 53.61 | 2 | 182.0 | 3.0 | 29.1 | 4.1 |
| 0 5 −1 | 1.7026 | 53.80 | 2 | 108.7 | 1.1 | 75.4 | 27.7 |
| 0 1 7 | 1.6997 | 53.90 | 2 | 92.9 | 0.8 | 56.6 | 15.5 |
| −2 2 4 | 1.6883 | 54.29 | 2 | 342.2 | 10.2 | 51.2 | 12.6 |
| 1 1 6 | 1.6825 | 54.49 | 2 | 82.5 | 0.6 | 23.4 | 2.6 |
| 1 4 −4 | 1.6783 | 54.64 | 2 | 194.2 | 3.3 | 47.9 | 10.9 |
| 2 1 3 | 1.6730 | 54.83 | 2 | 321.8 | 8.9 | 32.3 | 4.9 |
| 1 3 4 | 1.6604 | 55.28 | 2 | 48.9 | 0.2 | 22.0 | 2.2 |
| −2 1 5 | 1.6570 | 55.41 | 2 | 61.4 | 0.3 | 53.9 | 13.5 |
| −1 1 7 | 1.6510 | 55.62 | 2 | 315.3 | 8.2 | 70.4 | 22.8 |
| 2 1 −5 | 1.6506 | 55.64 | 2 | 258.7 | 5.5 | 75.4 | 26.2 |
| 0 5 −3 | 1.6496 | 55.68 | 2 | 354.9 | 10.4 | 80.5 | 29.8 |
| 2 2 −4 | 1.6489 | 55.70 | 2 | 333.6 | 9.2 | 90.5 | 37.7 |
| 1 −5 1 | 1.6458 | 55.81 | 2 | 305.7 | 7.7 | 57.8 | 15.3 |
| −2 3 3 | 1.6380 | 56.10 | 2 | 88.8 | 0.6 | 84.9 | 32.8 |
| 1 4 2 | 1.6377 | 56.11 | 2 | 128.9 | 1.3 | 33.5 | 5.1 |
| 0 4 4 | 1.6370 | 56.14 | 2 | 336.9 | 9.2 | 33.3 | 5.0 |
| 0 5 1 | 1.6365 | 56.16 | 2 | 353.5 | 10.1 | 55.3 | 13.9 |
| 2 −3 3 | 1.6360 | 56.18 | 2 | 332.6 | 9.0 | 93.8 | 39.9 |
| 2 −2 4 | 1.6335 | 56.27 | 2 | 249.6 | 5.0 | 66.2 | 19.9 |
| −1 5 1 | 1.6035 | 57.42 | 2 | 185.5 | 2.7 | 40.7 | 7.3 |
| 2 −4 0 | 1.5831 | 58.23 | 2 | 35.0 | 0.1 | 28.6 | 3.5 |
| 0 0 8 | 1.5662 | 58.92 | 2 | 79.2 | 0.5 | 33.6 | 4.8 |
| 2 0 −6 | 1.5562 | 59.34 | 2 | 317.9 | 7.2 | 51.8 | 11.2 |
| 2 3 −3 | 1.5518 | 59.52 | 2 | 260.5 | 4.8 | 45.8 | 8.7 |
| 0 2 −8 | 1.5455 | 59.79 | 2 | 56.5 | 0.2 | 35.0 | 5.0 |
| 2 −4 2 | 1.5447 | 59.82 | 2 | 253.1 | 4.5 | 35.8 | 5.3 |
| 2 −1 5 | 1.5383 | 60.10 | 2 | 323.4 | 7.3 | 65.5 | 17.6 |
| 1 3 −7 | 1.5225 | 60.79 | 2 | 130.4 | 1.2 | 44.2 | 7.8 |
| 1 0 −8 | 1.5217 | 60.83 | 2 | 189.9 | 2.4 | 32.5 | 4.3 |
| 1 5 −1 | 1.5100 | 61.35 | 2 | 196.2 | 2.6 | 31.9 | 4.0 |
| 1 −4 6 | 1.5065 | 61.50 | 2 | 145.5 | 1.4 | 25.8 | 2.6 |
| 0 5 −5 | 1.5058 | 61.53 | 2 | 70.3 | 0.3 | 30.8 | 3.7 |
| 1 1 7 | 1.5021 | 61.71 | 2 | 188.9 | 2.3 | 50.3 | 10.0 |
| 1 −3 7 | 1.4985 | 61.87 | 2 | 193.8 | 2.4 | 1.2 | 0.0 |
| 1 4 −6 | 1.4890 | 62.31 | 2 | 195.1 | 2.4 | 5.8 | 0.1 |
| 1 5 −3 | 1.4867 | 62.41 | 2 | 247.8 | 3.9 | 33.5 | 4.3 |
| 0 5 3 | 1.4862 | 62.44 | 2 | 40.9 | 0.1 | 27.3 | 2.9 |
| 1 2 −8 | 1.4769 | 62.88 | 2 | 204.6 | 2.6 | 11.8 | 0.5 |
| −1 5 3 | 1.4750 | 62.96 | 2 | 153.9 | 1.5 | 42.7 | 6.9 |
| 2 2 −6 | 1.4641 | 63.49 | 2 | 81.7 | 0.4 | 68.3 | 17.6 |
| −2 3 5 | 1.4520 | 64.08 | 2 | 183.7 | 2.0 | 32.8 | 4.0 |
| 1 5 1 | 1.4499 | 64.18 | 2 | 67.8 | 0.3 | 32.5 | 3.9 |
| 2 −3 5 | 1.4497 | 64.20 | 2 | 21.0 | 0.0 | 33.8 | 4.2 |
| 1 4 4 | 1.4424 | 64.56 | 2 | 221.2 | 2.9 | 47.1 | 8.2 |
| 2 1 5 | 1.4400 | 64.68 | 2 | 71.8 | 0.3 | 55.3 | 11.2 |
| 1 −5 5 | 1.4395 | 64.70 | 2 | 211.1 | 2.6 | 29.3 | 3.2 |
| 2 −4 4 | 1.4283 | 65.27 | 2 | 55.8 | 0.2 | 39.1 | 5.5 |
| 0 3 7 | 1.4159 | 65.92 | 2 | 198.3 | 2.2 | 24.3 | 2.1 |
| 0 6 −2 | 1.4150 | 65.96 | 2 | 146.8 | 1.2 | 32.9 | 3.9 |
| 1 0 8 | 1.4124 | 66.10 | 2 | 254.8 | 3.7 | 34.1 | 4.1 |
| −1 3 7 | 1.4087 | 66.30 | 2 | 101.1 | 0.6 | 43.1 | 6.6 |
| 2 4 −2 | 1.4012 | 66.70 | 2 | 198.8 | 2.2 | 4.9 | 0.1 |
| 0 2 8 | 1.4008 | 66.72 | 2 | 11.5 | 0.0 | 30.2 | 3.2 |
| −2 4 4 | 1.3980 | 66.87 | 2 | 76.9 | 0.3 | 36.7 | 4.7 |
| 1 5 −5 | 1.3904 | 67.29 | 2 | 41.0 | 0.1 | 25.5 | 2.3 |
| −1 2 8 | 1.3892 | 67.35 | 2 | 47.9 | 0.1 | 32.6 | 3.7 |
| 2 3 3 | 1.3888 | 67.37 | 2 | 44.3 | 0.1 | 29.2 | 3.0 |
| 1 −6 0 | 1.3866 | 67.49 | 2 | 13.8 | 0.0 | 28.9 | 2.9 |
| 1 −6 2 | 1.3865 | 67.50 | 2 | 238.1 | 3.1 | 72.1 | 18.0 |
| 2 4 0 | 1.3816 | 67.77 | 2 | 96.0 | 0.5 | 58.4 | 11.7 |
| −1 4 6 | 1.3802 | 67.85 | 2 | 250.9 | 3.4 | 37.9 | 4.9 |
| 0 4 −8 | 1.3576 | 69.14 | 2 | 370.3 | 7.0 | 107.1 | 38.4 |
| −3 1 3 | 1.3512 | 69.51 | 2 | 215.2 | 2.4 | 0.4 | 0.0 |

### Limits

Texture, absorption, anomalous scattering and diffuse scattering are left out. With the force constants interpolated between the supercell's own wave vectors, S61 has imaginary modes down to 0.30i THz, which are left out of any sum that meets them. At q = (0, 1/8, −1/4) in the conventional cell's reciprocal axes, interpolation gives 0.30i THz, and a supercell that holds that wave vector gives 0.48 THz. So that mode is an artefact of the interpolation. No separate long-range electric term is added to the phonons, so the splitting of longitudinal from transverse optical modes is missing at Γ and rough near it.
